# Simulated properties of NaFeCuO2, polymorph S61

The nominal charges in NaFeCuO2 are Na +1, Fe +2, Cu +1 and O -2. A structure search gave the polymorphs and their orderings their names. “The learned potential” is the interatomic potential of that search. Our DFT code, like VASP, is a plane-wave DFT code. These logs supplement a report on the compound, whose other calculations supply the inputs that aren't derived here.

S61, an ordered state, as relaxed in r²SCAN+rVV10 with no U, in fractional coordinates:
Pm; a 14.697, b 2.996, c 15.517, α 90.0, β 100.8, γ 90.0
Na 1a 0.926 0.000 0.404
Na 1a 0.299 0.000 0.358
Na 1a 0.537 0.000 0.434
Na 1b 0.928 0.500 0.238
Na 1b 0.274 0.500 0.176
Na 1a 0.924 0.000 0.067
Na 1b 0.914 0.500 0.895
Na 1b 0.274 0.500 0.850
Na 1b 0.542 0.500 0.604
Na 1a 0.910 0.000 0.730
Na 1b 0.917 0.500 0.566
Na 1b 0.301 0.500 0.524
Fe 1b 0.113 0.500 0.380
Fe 1b 0.750 0.500 0.091
Fe 1a 0.106 0.000 0.212
Fe 1b 0.733 0.500 0.423
Fe 1b 0.099 0.500 0.040
Fe 1a 0.748 0.000 0.259
Fe 1a 0.097 0.000 0.873
Fe 1a 0.729 0.000 0.588
Fe 1b 0.099 0.500 0.708
Fe 1a 0.739 0.000 0.924
Fe 1a 0.110 0.000 0.544
Fe 1b 0.720 0.500 0.757
Cu 1a 0.542 0.000 0.011
Cu 1b 0.437 0.500 0.289
Cu 1a 0.555 0.000 0.261
Cu 1a 0.278 0.000 0.018
Cu 1a 0.422 0.000 0.137
Cu 1b 0.548 0.500 0.138
Cu 1b 0.410 0.500 0.005
Cu 1a 0.285 0.000 0.692
Cu 1a 0.444 0.000 0.868
Cu 1b 0.584 0.500 0.887
Cu 1b 0.417 0.500 0.740
Cu 1a 0.555 0.000 0.764
O 1a 0.036 0.000 0.312
O 1b 0.818 0.500 0.992
O 1a 0.673 0.000 0.020
O 1b 0.186 0.500 0.279
O 1b 0.031 0.500 0.143
O 1b 0.819 0.500 0.330
O 1a 0.662 0.000 0.351
O 1a 0.177 0.000 0.105
O 1b 0.036 0.500 0.476
O 1a 0.824 0.000 0.161
O 1b 0.677 0.500 0.188
O 1a 0.191 0.000 0.450
O 1b 0.021 0.500 0.804
O 1a 0.808 0.000 0.493
O 1b 0.651 0.500 0.517
O 1a 0.175 0.000 0.777
O 1a 0.027 0.000 0.638
O 1a 0.796 0.000 0.822
O 1b 0.415 0.500 0.403
O 1b 0.188 0.500 0.618
O 1a 0.023 0.000 0.970
O 1b 0.801 0.500 0.658
O 1a 0.644 0.000 0.684
O 1b 0.177 0.500 0.945
Na has 3 to 6 O at 2.21–2.73 Å; Fe has 4 to 6 O at 1.92–2.12 Å; Cu has 0 to 3 O at 1.87–2.68 Å (uncounted ones from 2.74); Cu–Cu contacts of 2.38–2.49 Å.
By those neighbours, the Na polyhedra share corners and edges with one another and form chains and sheets; the Fe polyhedra share corners and edges with one another and form sheets; the Cu polyhedra share corners with one another and form isolated groups and chains. All the bonds between cations and anions together form isolated groups and a three-dimensional network.

A calculation below may use another cell or other axes, or relax the structure again.

## Magnetism of NaFeCuO2, polymorph S61

These runs look for the magnetic ground state. They fix a Hubbard U, try several fillings of the open shells, and go on to compare spin orders where there are any to compare.

Starting structure, polymorph S61, as r²SCAN+rVV10 relaxed it
atoms  volume (Å³ an atom)
60     11.184

Our DFT code, linear response in r²SCAN+U, polymorph S61, in a first state, with U in = Fe 4.0 eV, cell repeated 1×1×1
Crystal: 60 atoms, lattice volume = 671.036 Å³
Fe (atom 36 and its equivalents): n₀ = 5.8437, χ₀ = -0.5061 eV⁻¹, χ = -0.1213 eV⁻¹, U = 6.266 eV
Fe (atom 37 and its equivalents): n₀ = 5.7683, χ₀ = -0.2271 eV⁻¹, χ = -0.1150 eV⁻¹, U = 4.283 eV
Fe (atom 38 and its equivalents): n₀ = 5.7534, χ₀ = -0.2088 eV⁻¹, χ = -0.1127 eV⁻¹, U = 4.081 eV
Fe (atom 39 and its equivalents): n₀ = 5.7435, χ₀ = -0.2007 eV⁻¹, χ = -0.1107 eV⁻¹, U = 4.052 eV
Fe (atom 40 and its equivalents): n₀ = 5.7470, χ₀ = -0.2268 eV⁻¹, χ = -0.1104 eV⁻¹, U = 4.649 eV
Fe (atom 41 and its equivalents): n₀ = 5.7604, χ₀ = -0.2144 eV⁻¹, χ = -0.1129 eV⁻¹, U = 4.191 eV
Fe (atom 42 and its equivalents): n₀ = 5.7735, χ₀ = -0.3985 eV⁻¹, χ = -0.1171 eV⁻¹, U = 6.026 eV
Fe (atom 43 and its equivalents): n₀ = 5.7558, χ₀ = -0.2183 eV⁻¹, χ = -0.1155 eV⁻¹, U = 4.081 eV
(the other sites' lines are left out, though they count in each element's mean)

Our DFT code, linear response in r²SCAN+U, polymorph S61, in the lowest state of the search below, with U in = Fe 4.93 eV, cell repeated 1×1×1
Crystal: 60 atoms, lattice volume = 671.036 Å³
Fe (atom 36 and its equivalents): n₀ = 5.7212, χ₀ = -0.4078 eV⁻¹, χ = -0.1268 eV⁻¹, U = 5.423 eV
Fe (atom 37 and its equivalents): n₀ = 5.7362, χ₀ = -0.2064 eV⁻¹, χ = -0.1090 eV⁻¹, U = 4.316 eV
Fe (atom 38 and its equivalents): n₀ = 5.7270, χ₀ = -0.2047 eV⁻¹, χ = -0.1087 eV⁻¹, U = 4.303 eV
Fe (atom 39 and its equivalents): n₀ = 5.7111, χ₀ = -0.1802 eV⁻¹, χ = -0.1049 eV⁻¹, U = 3.986 eV
Fe (atom 40 and its equivalents): n₀ = 5.7170, χ₀ = -0.1809 eV⁻¹, χ = -0.1052 eV⁻¹, U = 3.974 eV
Fe (atom 41 and its equivalents): n₀ = 5.7290, χ₀ = -0.1941 eV⁻¹, χ = -0.1071 eV⁻¹, U = 4.185 eV
Fe (atom 42 and its equivalents): n₀ = 5.7435, χ₀ = -0.2103 eV⁻¹, χ = -0.1098 eV⁻¹, U = 4.353 eV
Fe (atom 43 and its equivalents): n₀ = 5.7132, χ₀ = -0.1801 eV⁻¹, χ = -0.1058 eV⁻¹, U = 3.901 eV
(the other sites' lines are left out, though they count in each element's mean)



Occupation-matrix control in r²SCAN+U, polymorph S61, Fe with 6 electrons: 9 of 9 starts converged (the shell has 5 high-spin fillings), and the lowest 9 are listed
start                         above lowest (eV an ion)  gap (eV)  moments (μB)
↑ z2 xz yz x2-y2 xy, ↓ z2     0.0000                    0.00      O |m| 0.01 to 0.29 Fe |m| 3.31 to 4.06
↑ z2 xz yz x2-y2 xy, ↓ x2-y2  0.0001                    0.00      O |m| 0.01 to 0.29 Fe |m| 3.31 to 4.07
↑ z2 xz yz x2-y2 xy, ↓ xz     0.7150                    0.00      O |m| 0.00 to 0.23 Fe |m| 3.06 to 3.35
↑ z2 xz yz x2-y2 xy, ↓ yz     0.7150                    0.00      O |m| 0.00 to 0.23 Fe |m| 3.06 to 3.35
↑ z2 xz yz x2-y2 xy, ↓ xy     0.7483                    0.00      O |m| 0.00 to 0.19 Fe |m| 3.07 to 3.28
↑ xz yz x2-y2 xy, ↓ yz xy     1.2304                    0.00      O |m| 0.00 to 0.14 Fe |m| 1.04 to 3.19
↑ xz yz x2-y2 xy, ↓ xz xy     1.2306                    0.00      O |m| 0.00 to 0.14 Fe |m| 1.04 to 3.19
↑ xz x2-y2 xy, ↓ xz x2-y2 xy  1.3480                    0.00      O |m| 0.00 to 0.15 Fe |m| 0.02 to 1.44
↑ xz yz xy, ↓ xz yz xy        1.4010                    0.00      O |m| 0.00 to 0.14 Fe |m| 0.02 to 1.18

The routes to the ground state at that U, polymorph S61. Each is named for its start, which the run is free to leave. The fillings tried have the nominal charge's count of electrons, or one within an electron of it. Where none of them beat the state that the search began with, an element's lowest filling is that state's
route                          E (eV)         gap (eV)  moments (μB)
lowest of all                  -164904.80931  0.0       O |m| 0.00 to 0.29 Fe |m| 3.27 to 4.07
each element's lowest filling  -164904.77072  0.0       O |m| 0.01 to 0.29 Fe |m| 3.32 to 4.07
Our code's search              -164904.80931  0.0       O |m| 0.00 to 0.29 Fe |m| 3.27 to 4.07
U-ramping                      not converged            none

Unlike fillings after relaxation of the cell and atoms in r²SCAN+U+D4, polymorph S61. The spin orders are calculated on filling 1
state      atoms  volume (Å³ an atom)  space group  E (eV)         gap (eV)  moments (μB)
filling 1  60     11.475               P1           -164910.47822  0.0       O |m| 0.02 to 0.29 Fe |m| 3.27 to 4.08
filling 2  60     10.822               P1           -164897.08599  0.0       Fe |m| 0.95 to 3.28

The same in HSE06+D4, polymorph S61
state      E (eV)         gap (eV)  moments (μB)
filling 1  -164713.59568  0.0       O |m| 0.02 to 0.33 Fe |m| 3.34 to 4.06
filling 2  -164702.22575  0.0       O |m| 0.00 to 0.15 Fe |m| 0.93 to 3.30

The primitive cell to which the supercells and wavevectors below refer, and its spins, polymorph S61
a =  -0.0030  -3.0246  -0.0041  (Å; length 3.025)
b = -14.7478  -0.0147   0.0042  (Å; length 14.748)
c =   2.9306  -0.0181 -15.4357  (Å; length 15.711)
element  fractional position   moment (μB)
Fe       0.4986 0.1137 0.3790  +4.08
Fe       0.5037 0.7508 0.0922  +3.98
Fe       0.9998 0.1060 0.2110  +4.06
Fe       0.4972 0.7321 0.4224  +4.07
Fe       0.5008 0.0981 0.0400  +4.08
Fe       0.0006 0.7481 0.2589  +4.04
Fe       0.0006 0.0945 0.8734  +4.04
Fe       0.9963 0.7270 0.5867  +4.05
Fe       0.4991 0.0991 0.7080  +4.07
Fe       0.0057 0.7395 0.9259  +3.27
Fe       0.9974 0.1109 0.5449  +4.06
Fe       0.4995 0.7230 0.7534  +3.40

Collinear spin orders in r²SCAN+U, polymorph S61: the lowest 14 of 38, each against parallel spins in its own supercell (rows of the matrix on the primitive cell)
supercell    spins                     above parallel (meV a primitive cell)  gap (eV)
100/010/001  uduuuuuuuduu              -40.458                                0.00
100/010/001  uuuduuuduuud              -24.770                                0.00
100/010/001  udududududud              -22.360                                0.00
100/010/001  uuuuuuuduuud              -13.565                                0.00
100/010/001  uduuuududddu              -7.185                                 0.00
100/010/001  udududdddudd              -5.763                                 0.00
100/010/001  udduddduuduu              -4.251                                 0.00
100/010/001  uuuududdduud              -2.987                                 0.00
100/010/001  uuuududududu              0.889                                  0.00
100/010/001  uuuddudduduu              5.658                                  0.00
100/020/001  ddddddddududdddddddddddd  9.569                                  0.00
100/010/001  udududdddddd              20.107                                 0.00
100/010/001  uddududuudud              28.758                                 0.00
100/010/001  uudddddduuuu              31.739                                 0.00

The lowest order after its own relaxation in r²SCAN+U+D4, polymorph S61
state         atoms  volume (Å³ an atom)  space group  E (eV)         gap (eV)  moments (μB)
lowest order  60     11.535               P1           -164910.47704  0.0       O |m| 0.02 to 0.30 Fe |m| 3.26 to 4.09



Our DFT code, the lowest of the runs with spin–orbit coupling, polymorph S61. Fully relativistic potentials give this energy a zero of its own
Magnetization: |M| = 39.4812 μB,  M = (-0.0067, +0.0005, +39.4812) μB
E sigma→0 (E₀):  -164868.948316 eV
--- Hubbard shell moments (per corrected site; Tr N in electrons; μ in μ_B) ---
  shell 0 (Fe): Tr N=5.6966  μ_S=(+0.0000, -0.0000, +4.2653)  μ_L=(+0.0002, -0.0000, +0.0124)  μ=(+0.0002, -0.0000, +4.2777)
  shell 1 (Fe): Tr N=5.7102  μ_S=(-0.0000, +0.0000, -4.2414)  μ_L=(-0.0012, +0.0000, -0.0118)  μ=(-0.0012, +0.0000, -4.2532)
  shell 2 (Fe): Tr N=5.7113  μ_S=(+0.0000, +0.0000, +4.2511)  μ_L=(+0.0006, -0.0001, +0.0129)  μ=(+0.0006, -0.0001, +4.2640)
  shell 3 (Fe): Tr N=5.7017  μ_S=(+0.0000, -0.0000, +4.2578)  μ_L=(+0.0006, +0.0000, +0.0127)  μ=(+0.0006, +0.0000, +4.2705)
  shell 4 (Fe): Tr N=5.7020  μ_S=(+0.0000, -0.0000, +4.2600)  μ_L=(+0.0001, -0.0001, +0.0121)  μ=(+0.0001, -0.0001, +4.2721)
  (the other shells' lines are left out)

On the structure relaxed in HSE06+D4, polymorph S61 (60 atoms, P1, 11.445 Å³ an atom). The gaps are between the points of a coarse k-mesh, and so are upper limits
method and order          E (eV)         gap (eV)  net moment (μB)  moments (μB)
HSE06+D4, lowest order    -164713.85451  0.0       40.0             O |m| 0.01 to 0.33 Fe |m| 3.19 to 4.05
HSE06+D4, parallel spins  -164707.05659  0.0       42.0             O |m| 0.00 to 0.32 Fe |m| 0.99 to 4.05
runs in which some moments turned over or changed size, to under a third, and which so ended in another state than they started in: the second row
runs in which an ion fell to a lower spin than it had in that relaxation, so that their energies don't compare spin orders: the second row

### Limits

An order is the lowest only among the collinear ones that were tried, and on the one state of the open shells that they started from. Any temperature is for classical spins with fitted couplings. For an open f shell that isn't half filled, those leave out the shell's large anisotropy, and the temperature is no prediction.

## Powder patterns and thermal motion of polymorph S61

DFT here is VASP in r²SCAN+rVV10.

The phonons here are calculated in the learned interatomic potential that was used for the structure search.

A powder pattern is how a laboratory would recognise the phase. The lines' places follow from the cell by Bragg's law, λ = 2d sin θ, and their strengths from the structure factor F = Σ f·exp(−2π² g·U·g)·exp(2πi g·r), summed over the atoms. Here g is the reciprocal vector of length 1/d, r an atom's place, U its tensor of mean square displacements, and f its scattering strength. For X-rays f starts at the atomic number and falls with sin θ/λ, and for neutrons it's a fixed length, which doesn't grow with the atomic number. Both come from standard tables for neutral, natural atoms. The wavelength is set to λ = 1.5406 Å (copper Kα₁) throughout.

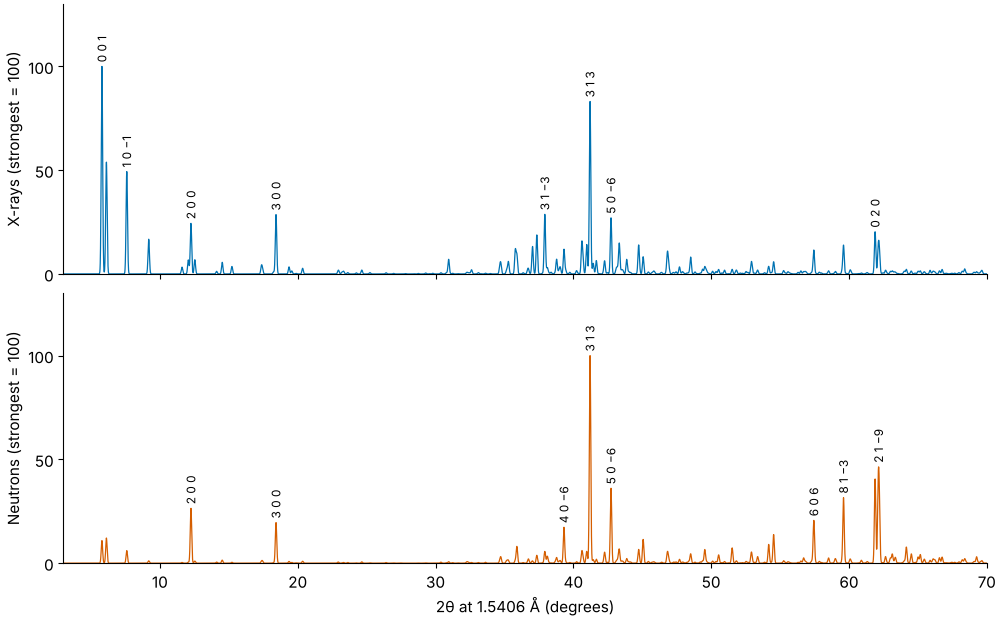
The calculated powder pattern of S61, for X-rays (top) and neutrons (bottom). Lines are given a full width of 0.12°, and some strong peaks are labelled, in the conventional cell of S61, by the reflection that adds the most at their top.

### Polymorph S61

DFT's static cell, in Pm, has a = 14.697, b = 2.996 and c = 15.517 Å, with α = 90.0°, β = 100.8° and γ = 90.0°. No thermal expansion could be calculated for it, so that cell is used, and a warm sample's lines would shift.

Its harmonic phonons in the learned potential aren't all real as interpolated, so no thermal factors are applied, and the lines at high angles are too strong.

#### The strongest X-ray line, worked through

For 0 0 1, d = 15.2404 Å, so 2θ = 5.79° and sin θ/λ = 0.0328 per Å. Each element's sum is over its atoms in the calculated cell of 60, and holds their phases.

| Element | f (electrons) | Sum, real part | Imaginary part |
| --- | --- | --- | --- |
| O | 7.91 | −1.549 | 1.247 |
| Na | 10.80 | −2.376 | 0.476 |
| Fe | 25.69 | −0.071 | −0.026 |
| Cu | 28.75 | 5.087 | −0.617 |

Adding f times each sum gives |F| = 106.6 electrons. The line's strength is |F|² times the number of equivalent reflections, 2, times the Lorentz and polarisation factor (1 + cos²2θ)/(sin²θ·cos θ) = 779.9. Neutrons have the same form without the factor 1 + cos²2θ.

#### Lines

From 2θ = 3.1° to 70°, 122 distinct reflections reach 1% of the strongest for X-rays or for neutrons. Reflections that overlap are listed apart.

| h k l | d (Å) | 2θ (°) | Equivalents | X-ray F (electrons) | X-ray strength (strongest = 100) | Neutron F (fm) | Neutron strength (strongest = 100) |
| --- | --- | --- | --- | --- | --- | --- | --- |
| 0 0 1 | 15.2404 | 5.79 | 2 | 106.6 | 100.0 | 21.3 | 10.9 |
| 1 0 0 | 14.4349 | 6.12 | 2 | 82.6 | 53.9 | 23.8 | 12.1 |
| 1 0 −1 | 11.6285 | 7.60 | 2 | 98.2 | 49.3 | 20.9 | 6.1 |
| 1 0 1 | 9.6163 | 9.19 | 2 | 69.3 | 16.7 | 10.8 | 1.1 |
| 0 0 2 | 7.6202 | 11.60 | 2 | 38.9 | 3.3 | 7.5 | 0.3 |
| 1 0 −2 | 7.3320 | 12.06 | 2 | 57.9 | 6.8 | 9.4 | 0.5 |
| 2 0 0 | 7.2175 | 12.25 | 2 | 111.9 | 24.4 | 70.2 | 26.4 |
| 2 0 −1 | 7.0563 | 12.53 | 2 | 60.7 | 6.9 | 13.9 | 1.0 |
| 1 0 2 | 6.2697 | 14.11 | 2 | 29.4 | 1.3 | 11.3 | 0.5 |
| 2 0 1 | 6.0947 | 14.52 | 2 | 63.8 | 5.6 | 19.5 | 1.5 |
| 2 0 −2 | 5.8143 | 15.23 | 2 | 53.7 | 3.6 | 11.0 | 0.4 |
| 1 0 −3 | 5.1018 | 17.37 | 2 | 61.6 | 3.6 | 17.2 | 0.8 |
| 0 0 3 | 5.0801 | 17.44 | 2 | 45.0 | 1.9 | 18.5 | 0.9 |
| 3 0 −1 | 4.8581 | 18.25 | 2 | 34.3 | 1.0 | 9.9 | 0.2 |
| 3 0 0 | 4.8116 | 18.42 | 2 | 179.1 | 27.2 | 88.4 | 18.8 |
| 2 0 2 | 4.8082 | 18.44 | 2 | 41.2 | 1.4 | 17.9 | 0.8 |
| 2 0 −3 | 4.5792 | 19.37 | 2 | 66.6 | 3.4 | 19.5 | 0.8 |
| 1 0 3 | 4.5326 | 19.57 | 2 | 44.1 | 1.5 | 13.2 | 0.4 |
| 3 0 1 | 4.3591 | 20.36 | 2 | 62.9 | 2.7 | 21.5 | 0.9 |
| 1 0 −4 | 3.8677 | 22.98 | 2 | 45.2 | 1.1 | 7.8 | 0.1 |
| 0 0 4 | 3.8101 | 23.33 | 2 | 49.7 | 1.3 | 14.5 | 0.3 |
| 4 0 0 | 3.6087 | 24.65 | 2 | 63.9 | 1.9 | 21.1 | 0.6 |
| 5 0 0 | 2.8870 | 30.95 | 2 | 153.4 | 6.7 | 26.0 | 0.6 |
| 5 0 1 | 2.7438 | 32.61 | 2 | 76.5 | 1.5 | 12.8 | 0.1 |
| 1 0 −6 | 2.5860 | 34.66 | 2 | 114.0 | 2.9 | 35.9 | 0.9 |
| 0 1 3 | 2.5805 | 34.74 | 4 | 89.9 | 3.6 | 35.8 | 1.8 |
| 2 0 −6 | 2.5509 | 35.15 | 2 | 83.2 | 1.5 | 37.9 | 1.0 |
| 3 1 0 | 2.5432 | 35.26 | 4 | 69.2 | 2.1 | 24.2 | 0.8 |
| 2 1 2 | 2.5427 | 35.27 | 4 | 51.8 | 1.2 | 14.6 | 0.3 |
| 0 0 6 | 2.5401 | 35.31 | 2 | 118.0 | 3.0 | 17.2 | 0.2 |
| 2 1 −3 | 2.5070 | 35.79 | 4 | 165.4 | 11.4 | 30.6 | 1.3 |
| 1 1 3 | 2.4993 | 35.90 | 4 | 146.8 | 8.9 | 77.0 | 8.0 |
| 6 0 −1 | 2.4484 | 36.68 | 2 | 86.6 | 1.5 | 21.4 | 0.3 |
| 3 0 −6 | 2.4440 | 36.74 | 2 | 100.7 | 2.0 | 54.4 | 1.9 |
| 1 0 6 | 2.4250 | 37.04 | 2 | 258.2 | 12.9 | 37.7 | 0.9 |
| 6 0 0 | 2.4058 | 37.35 | 2 | 314.0 | 18.7 | 77.4 | 3.7 |
| 3 1 −3 | 2.3704 | 37.93 | 4 | 271.9 | 27.1 | 65.4 | 5.2 |
| 1 1 −4 | 2.3685 | 37.96 | 4 | 72.8 | 1.9 | 21.2 | 0.5 |
| 2 1 3 | 2.3595 | 38.11 | 4 | 89.7 | 2.9 | 51.9 | 3.3 |
| 2 1 −4 | 2.3198 | 38.79 | 4 | 138.6 | 6.7 | 45.8 | 2.5 |
| 6 0 1 | 2.3104 | 38.95 | 2 | 92.3 | 1.5 | 32.9 | 0.6 |
| 4 1 0 | 2.3051 | 39.05 | 4 | 96.5 | 3.2 | 31.7 | 1.2 |
| 4 0 −6 | 2.2896 | 39.32 | 2 | 264.6 | 11.8 | 173.9 | 17.2 |
| 1 1 4 | 2.2825 | 39.45 | 4 | 67.0 | 1.5 | 20.3 | 0.5 |
| 4 1 1 | 2.2397 | 40.23 | 4 | 70.6 | 1.6 | 25.4 | 0.7 |
| 3 1 −4 | 2.2196 | 40.61 | 4 | 213.8 | 14.4 | 70.7 | 5.4 |
| 1 0 −7 | 2.2151 | 40.70 | 2 | 183.4 | 5.3 | 66.6 | 2.4 |
| 2 0 −7 | 2.2020 | 40.95 | 2 | 141.1 | 3.1 | 59.5 | 1.9 |
| 4 1 −3 | 2.2009 | 40.97 | 4 | 191.4 | 11.3 | 60.7 | 3.9 |
| 3 1 3 | 2.1887 | 41.21 | 4 | 522.2 | 83.2 | 308.9 | 100.0 |
| 0 0 7 | 2.1772 | 41.44 | 2 | 183.8 | 5.1 | 56.0 | 1.6 |
| 2 1 4 | 2.1659 | 41.67 | 4 | 147.2 | 6.5 | 43.0 | 1.9 |
| 4 1 2 | 2.1364 | 42.27 | 4 | 133.1 | 5.1 | 68.5 | 4.7 |
| 5 0 −6 | 2.1143 | 42.73 | 2 | 438.5 | 27.0 | 270.9 | 36.1 |
| 1 0 7 | 2.0955 | 43.13 | 2 | 123.4 | 2.1 | 42.6 | 0.9 |
| 7 0 −2 | 2.0922 | 43.21 | 2 | 108.6 | 1.6 | 38.2 | 0.7 |
| 6 0 −5 | 2.0891 | 43.27 | 2 | 100.6 | 1.4 | 57.3 | 1.6 |
| 4 1 −4 | 2.0863 | 43.33 | 4 | 227.5 | 14.1 | 78.2 | 5.9 |
| 5 1 0 | 2.0788 | 43.50 | 4 | 77.1 | 1.6 | 29.9 | 0.9 |
| 1 1 5 | 2.0744 | 43.60 | 4 | 75.8 | 1.5 | 28.9 | 0.8 |
| 7 0 0 | 2.0621 | 43.87 | 2 | 230.1 | 7.0 | 68.6 | 2.2 |
| 3 1 −5 | 2.0558 | 44.01 | 4 | 63.7 | 1.1 | 26.7 | 0.7 |
| 3 1 4 | 2.0244 | 44.73 | 4 | 208.1 | 11.0 | 76.9 | 5.4 |
| 5 1 1 | 2.0234 | 44.75 | 4 | 64.2 | 1.0 | 20.6 | 0.4 |
| 5 1 −3 | 2.0223 | 44.78 | 4 | 107.0 | 2.9 | 37.9 | 1.3 |
| 4 1 3 | 2.0102 | 45.06 | 4 | 182.5 | 8.3 | 112.9 | 11.4 |
| 2 1 5 | 1.9790 | 45.81 | 4 | 67.7 | 1.1 | 24.6 | 0.5 |
| 5 1 2 | 1.9400 | 46.79 | 4 | 81.6 | 1.5 | 33.3 | 0.9 |
| 5 1 −4 | 1.9386 | 46.83 | 4 | 178.1 | 7.3 | 65.2 | 3.6 |
| 1 0 −8 | 1.9365 | 46.88 | 2 | 164.2 | 3.1 | 64.6 | 1.7 |
| 2 0 −8 | 1.9339 | 46.95 | 2 | 133.6 | 2.0 | 48.6 | 1.0 |
| 4 0 6 | 1.9146 | 47.45 | 2 | 96.2 | 1.0 | 38.1 | 0.6 |
| 0 0 8 | 1.9050 | 47.70 | 2 | 175.6 | 3.4 | 66.8 | 1.8 |
| 4 1 4 | 1.8750 | 48.51 | 4 | 193.8 | 7.9 | 73.1 | 4.2 |
| 1 0 8 | 1.8442 | 49.38 | 2 | 149.6 | 2.3 | 53.9 | 1.1 |
| 5 1 3 | 1.8387 | 49.54 | 4 | 129.4 | 3.4 | 91.9 | 6.4 |
| 8 0 −2 | 1.8349 | 49.65 | 2 | 130.5 | 1.7 | 42.9 | 0.7 |
| 4 1 −6 | 1.8192 | 50.10 | 4 | 81.6 | 1.3 | 36.3 | 1.0 |
| 8 0 −3 | 1.8111 | 50.34 | 2 | 107.4 | 1.1 | 45.2 | 0.8 |
| 8 0 0 | 1.8044 | 50.54 | 2 | 147.8 | 2.1 | 103.4 | 3.9 |
| 6 1 −4 | 1.7901 | 50.97 | 4 | 82.0 | 1.3 | 27.9 | 0.6 |
| 7 0 −6 | 1.7723 | 51.52 | 2 | 152.9 | 2.2 | 142.3 | 7.2 |
| 4 1 5 | 1.7407 | 52.53 | 4 | 81.1 | 1.2 | 34.1 | 0.8 |
| 5 1 4 | 1.7291 | 52.91 | 4 | 161.8 | 4.5 | 79.2 | 4.3 |
| 5 1 −6 | 1.7274 | 52.96 | 4 | 113.9 | 2.2 | 49.8 | 1.7 |
| 7 1 −2 | 1.7153 | 53.37 | 4 | 99.6 | 1.7 | 66.0 | 2.9 |
| 7 1 −3 | 1.6917 | 54.17 | 4 | 146.5 | 3.5 | 116.5 | 8.9 |
| 6 1 3 | 1.6814 | 54.53 | 4 | 190.8 | 5.9 | 145.4 | 13.8 |
| 7 0 −7 | 1.6612 | 55.25 | 2 | 136.6 | 1.5 | 57.1 | 1.0 |
| 6 0 −8 | 1.6523 | 55.57 | 2 | 114.1 | 1.0 | 45.0 | 0.6 |
| 8 0 −6 | 1.6220 | 56.71 | 2 | 119.5 | 1.1 | 89.7 | 2.5 |
| 9 0 0 | 1.6039 | 57.41 | 2 | 157.2 | 1.8 | 57.8 | 1.0 |
| 6 0 6 | 1.6027 | 57.45 | 2 | 366.5 | 9.7 | 253.1 | 19.2 |
| 7 0 5 | 1.5760 | 58.52 | 2 | 146.4 | 1.5 | 92.0 | 2.5 |
| 8 1 −2 | 1.5647 | 58.98 | 4 | 48.7 | 0.3 | 42.3 | 1.0 |
| 4 1 −8 | 1.5635 | 59.03 | 4 | 75.4 | 0.8 | 42.7 | 1.0 |
| 7 0 −8 | 1.5523 | 59.50 | 2 | 144.7 | 1.4 | 62.2 | 1.1 |
| 8 1 −3 | 1.5499 | 59.60 | 4 | 321.3 | 13.7 | 235.2 | 31.4 |
| 8 0 −7 | 1.5387 | 60.08 | 2 | 160.4 | 1.7 | 78.5 | 1.7 |
| 8 1 −4 | 1.5201 | 60.89 | 4 | 58.0 | 0.4 | 49.1 | 1.3 |
| 0 2 0 | 1.4979 | 61.89 | 2 | 577.5 | 20.3 | 388.8 | 40.5 |
| 2 1 −9 | 1.4931 | 62.12 | 4 | 300.6 | 10.9 | 246.7 | 32.4 |
| 1 1 −9 | 1.4914 | 62.19 | 4 | 289.7 | 10.1 | 231.0 | 28.4 |
| 6 0 7 | 1.4816 | 62.65 | 2 | 169.9 | 1.7 | 109.2 | 3.1 |
| 0 1 9 | 1.4742 | 63.00 | 4 | 103.1 | 1.2 | 67.5 | 2.4 |
| 7 0 6 | 1.4713 | 63.14 | 2 | 153.8 | 1.4 | 128.7 | 4.3 |
| 2 2 0 | 1.4667 | 63.36 | 4 | 64.1 | 0.5 | 70.2 | 2.5 |
| 4 1 −9 | 1.4503 | 64.16 | 4 | 133.4 | 2.0 | 122.6 | 7.6 |
| 10 0 0 | 1.4435 | 64.50 | 2 | 127.0 | 0.9 | 85.1 | 1.8 |
| 1 1 9 | 1.4429 | 64.53 | 4 | 68.1 | 0.5 | 74.6 | 2.8 |
| 9 1 −2 | 1.4335 | 65.01 | 4 | 86.5 | 0.8 | 70.0 | 2.4 |
| 3 2 0 | 1.4302 | 65.18 | 4 | 111.9 | 1.4 | 88.4 | 3.9 |
| 9 1 −3 | 1.4246 | 65.47 | 4 | 83.8 | 0.8 | 57.9 | 1.7 |
| 8 1 3 | 1.4166 | 65.88 | 4 | 121.2 | 1.6 | 48.3 | 1.1 |
| 10 0 1 | 1.4124 | 66.10 | 2 | 128.9 | 0.9 | 82.9 | 1.7 |
| 5 1 −9 | 1.4097 | 66.25 | 4 | 83.8 | 0.7 | 51.8 | 1.3 |
| 9 1 −4 | 1.4037 | 66.56 | 4 | 110.6 | 1.3 | 69.2 | 2.3 |
| 2 1 9 | 1.4001 | 66.76 | 4 | 144.5 | 2.2 | 77.7 | 2.9 |
| 7 0 7 | 1.3738 | 68.21 | 2 | 124.0 | 0.8 | 68.6 | 1.1 |
| 10 0 −6 | 1.3706 | 68.39 | 2 | 216.2 | 2.3 | 92.9 | 2.0 |
| 8 0 6 | 1.3556 | 69.26 | 2 | 145.4 | 1.0 | 114.2 | 3.0 |
| 3 1 9 | 1.3490 | 69.64 | 4 | 129.3 | 1.6 | 47.9 | 1.0 |

### Limits

Texture, absorption, anomalous scattering and diffuse scattering are left out. No thermal factors or expansion could be calculated for S61, since too many of its interpolated phonons in the learned potential are imaginary. The neutron pattern is the nuclei's alone, with no magnetic lines. Fluorescence from Fe would raise the background at this wavelength (copper Kα₁).

Further known sources of error: a numerical error that none of the above covers.
